# Simulated properties of Cs15Na3Nb2V2AsPO24, polymorph F2 (part 7 of 8)

The nominal charges in Cs15Na3Nb2V2AsPO24 are Cs +1, Na +1, Nb +5, V +5, As +5, P +5 and O -2. A structure search gave the polymorphs and their orderings their names. “The learned potential” is the interatomic potential of that search. PET-MAD and PET-OMat are open learned potentials, and are named wherever they're used. These logs supplement a report on the compound, whose other calculations supply the inputs that aren't derived here.

## Adsorption of small molecules on Cs₁₅Na₃Nb₂V₂AsPO₂₄, polymorph F2

### Set-up

The slabs are cut from F2-5, the ordering of polymorph F2 that stands for the most weight at 300 K, 44%. Its indices are those of the surface energies.

The adsorption energy is E = E_both − E_slab − E_molecule, which is negative where the molecule binds. It bears on how the crystal takes to air, and on its use as a sensor or a catalyst.

The face is (1 0 −1), on its best cut. It is the upper side of the (1 0 −1) slab, whose other side differs and isn't searched. It is in a slab of 96 atoms whose surface cell is 8.71 by 18.42 Å at 88.8°, with one molecule in it. The sites are searched in PET-MAD, an open machine-learned potential trained on r²SCAN, with the D3 dispersion correction added. In each try the molecule is turned at random, lowered at a random place until it touches, and relaxed together with 31 of the slab's atoms. Those over 4 Å under the top are held. Water is also started split, as OH and H. A molecule counts as split if its own bonds have changed. After each try the molecule is taken away and the face relaxed again. If that lies over 0.05 eV under the clean face, the molecule has also set off a change of the face, and E_slab is the changed face's energy. A try doesn't count if it gains over 6 eV, if it only swaps an H with the slab, or if the molecule or a piece of it ends over 4.5 Å from the slab.

### The search

PET-MAD returned −625.3424 eV for the clean slab, and the following for the molecules alone.

| Molecule | Energy (eV) | Bonds (Å) |
| --- | --- | --- |
| H₂O | −15.3019 | O–H 0.96, O–H 0.96 |
| CO₂ | −24.7570 | C–O 1.16, C–O 1.16 |
| CO | −16.0395 | O–C 1.13 |
| NH₃ | −20.7768 | N–H 1.01, N–H 1.01, N–H 1.01 |

#### H₂O

The contacts are the shortest distance from each of the molecule's elements to the slab, and name the molecule's atom first. The height is its mean above the face's outermost atom.

| Started | Ended | Energy (eV) | E_slab (eV) | Adsorption energy (eV) | Its bonds (Å) | Closest contacts (Å) | Height (Å) | Face's largest move (Å) | Counts |
| --- | --- | --- | --- | --- | --- | --- | --- | --- | --- |
| split | whole | −641.8014 | −625.3424 | −1.157 | O–H 0.96, O–H 1.03 | H–O 1.54, O–Na 2.35 | 0.73 | 0.18 | yes |
| split | whole | −641.6043 | −625.3424 | −0.960 | O–H 0.96, O–H 1.03 | H–O 1.51, O–O 2.52 | 1.33 | 0.29 | yes |
| whole | whole | −641.5893 | −625.3424 | −0.945 | O–H 0.96, O–H 1.02 | H–O 1.54, O–Na 2.44 | 0.87 | 0.15 | yes |
| whole | whole | −641.5455 | −625.3424 | −0.901 | O–H 0.96, O–H 1.02 | H–O 1.52, O–O 2.52 | 1.59 | 0.21 | yes |
| whole | whole | −641.5446 | −625.3424 | −0.900 | O–H 0.96, O–H 1.02 | H–O 1.52, O–O 2.52 | 1.57 | 0.19 | yes |
| whole | whole | −641.5341 | −625.3424 | −0.890 | O–H 0.96, O–H 1.02 | H–O 1.52, O–O 2.53 | 1.40 | 0.26 | yes |
| split | whole | −641.5332 | −625.3424 | −0.889 | O–H 0.96, O–H 1.03 | H–O 1.51, O–O 2.52 | 1.39 | 0.22 | yes |
| split | whole | −641.5332 | −625.3424 | −0.889 | O–H 0.96, O–H 1.03 | H–O 1.52, O–O 2.52 | 1.37 | 0.21 | yes |
| whole | whole | −641.5303 | −625.3424 | −0.886 | O–H 0.96, O–H 1.02 | H–O 1.53, O–O 2.52 | 1.12 | 0.13 | yes |
| whole | whole | −641.5301 | −625.3424 | −0.886 | O–H 0.96, O–H 1.03 | H–O 1.51, O–O 2.52 | 1.38 | 0.16 | yes |
| whole | whole | −641.5297 | −625.3424 | −0.885 | O–H 0.96, O–H 1.02 | H–O 1.53, O–O 2.52 | 1.10 | 0.13 | yes |
| split | whole | −641.5266 | −625.3424 | −0.882 | O–H 0.96, O–H 1.02 | H–O 1.53, O–O 2.53 | 1.10 | 0.12 | yes |
| whole | whole | −641.4973 | −625.3424 | −0.853 | O–H 0.96, O–H 1.01 | H–O 1.60, O–O 2.58 | 1.26 | 0.21 | yes |
| split | whole | −641.4971 | −625.3424 | −0.853 | O–H 0.96, O–H 1.01 | H–O 1.59, O–O 2.58 | 1.32 | 0.31 | yes |
| whole | whole | −641.4960 | −625.3424 | −0.852 | O–H 0.96, O–H 1.01 | H–O 1.59, O–O 2.58 | 1.35 | 0.38 | yes |
| split | split | −641.4695 | −625.3424 | −0.825 | O–H 0.96 | H–O 0.96, O–Nb 2.18 | 0.78 | 1.01 | yes |
| whole | whole | −641.4483 | −625.3424 | −0.804 | O–H 0.96, O–H 1.01 | H–O 1.54, O–O 2.53 | 1.66 | 0.18 | yes |
| whole | whole | −641.4278 | −625.3424 | −0.783 | O–H 0.96, O–H 1.01 | H–O 1.58, O–O 2.57 | 1.65 | 0.47 | yes |
| split | whole | −641.3969 | −625.3424 | −0.752 | O–H 0.97, O–H 0.99 | H–O 1.78, O–O 2.71 | 1.02 | 0.16 | yes |
| whole | whole | −641.3569 | −625.3424 | −0.712 | O–H 0.96, O–H 1.01 | H–O 1.59, O–O 2.58 | 1.59 | 0.95 | yes |
| whole | whole | −641.3461 | −625.3424 | −0.702 | O–H 0.96, O–H 1.00 | H–O 1.69, O–Na 2.34 | 0.86 | 0.18 | yes |
| split | whole | −640.9650 | −625.3424 | −0.321 | O–H 0.98, O–H 0.99 | H–O 1.88, O–Na 2.43 | 0.71 | 0.83 | yes, though still falling |
| whole | whole | −640.9353 | −625.3424 | −0.291 | O–H 0.96, O–H 0.96 | O–Cs 3.12, H–Cs 3.66 | 2.38 | 0.08 | yes |
| split | split | −638.0278 | −625.3424 | 2.617 | H–H 0.74 | O–O 1.48, H–O 2.28 | 1.42 | 0.91 | yes |
| split | split | −637.5213 | −625.3424 | 3.123 | H–H 0.75 | O–O 1.48, H–O 2.50 | 0.81 | 0.64 | yes |
| split | split | −636.2835 | −625.3424 | 4.361 | O–H 1.01 | O–Cs 2.68, H–O 2.69 | 1.21 | 0.76 | yes, though still falling |
| split | split | −635.6037 | −625.3424 | 5.041 | O–H 1.01 | H–Cs 2.28, O–Cs 2.96 | 1.99 | 1.17 | yes, though still falling |
| split | split | −635.4620 | −625.3424 | 5.182 | O–H 0.99 | O–Cs 2.69, H–Cs 2.78 | 1.66 | 0.41 | yes, though still falling |

#### CO₂

| Started | Ended | Energy (eV) | E_slab (eV) | Adsorption energy (eV) | Its bonds (Å) | Closest contacts (Å) | Height (Å) | Face's largest move (Å) | Counts |
| --- | --- | --- | --- | --- | --- | --- | --- | --- | --- |
| whole | whole | −650.6375 | −625.3424 | −0.538 | C–O 1.15, C–O 1.17 | O–Na 2.42, C–O 3.02 | 1.52 | 0.12 | yes |
| whole | whole | −650.6254 | −625.3424 | −0.526 | C–O 1.16, C–O 1.17 | C–O 2.63, O–O 2.87 | 1.45 | 0.20 | yes |
| whole | whole | −650.6067 | −625.3424 | −0.507 | C–O 1.17, C–O 1.17 | C–O 2.26, O–O 2.66 | 1.77 | 0.15 | yes |
| whole | whole | −650.5833 | −625.3424 | −0.484 | C–O 1.16, C–O 1.16 | C–O 2.53, O–O 2.83 | 1.63 | 0.11 | yes |
| whole | whole | −650.5800 | −625.3424 | −0.481 | C–O 1.15, C–O 1.17 | C–O 2.78, O–O 3.00 | 1.89 | 0.08 | yes |
| whole | whole | −650.5790 | −625.3424 | −0.480 | C–O 1.15, C–O 1.17 | C–O 2.72, O–O 2.96 | 1.86 | 0.09 | yes |
| whole | whole | −650.5618 | −625.3424 | −0.462 | C–O 1.16, C–O 1.17 | C–O 2.49, O–O 2.77 | 2.06 | 0.20 | yes |
| whole | whole | −650.5597 | −625.3424 | −0.460 | C–O 1.16, C–O 1.17 | C–O 2.48, O–O 2.79 | 2.21 | 0.16 | yes |
| whole | whole | −650.5179 | −625.3424 | −0.418 | C–O 1.16, C–O 1.17 | C–O 2.58, O–O 2.88 | 2.26 | 0.09 | yes |
| whole | whole | −650.4907 | −625.3424 | −0.391 | C–O 1.16, C–O 1.17 | C–O 2.60, O–O 2.86 | 2.16 | 0.14 | yes |
| whole | whole | −650.4838 | −625.3424 | −0.384 | C–O 1.16, C–O 1.17 | C–O 2.61, O–O 2.81 | 1.92 | 0.11 | yes |
| whole | whole | −650.4456 | −625.3424 | −0.346 | C–O 1.16, C–O 1.16 | O–Cs 3.35, C–O 3.40 | 2.27 | 0.09 | yes |
| whole | whole | −650.3144 | −625.3424 | −0.215 | C–O 1.16, C–O 1.16 | O–Cs 3.37, C–Cs 3.82 | 2.56 | 0.10 | yes |
| whole | whole | −650.3117 | −625.3424 | −0.212 | C–O 1.16, C–O 1.16 | O–O 3.81, C–O 4.55 | 3.68 | 0.10 | yes |

#### CO

| Started | Ended | Energy (eV) | E_slab (eV) | Adsorption energy (eV) | Its bonds (Å) | Closest contacts (Å) | Height (Å) | Face's largest move (Å) | Counts |
| --- | --- | --- | --- | --- | --- | --- | --- | --- | --- |
| whole | whole | −641.6896 | −625.3424 | −0.308 | O–C 1.12 | C–Na 2.69, O–Na 3.25 | 1.38 | 0.07 | yes |
| whole | whole | −641.6470 | −625.3424 | −0.265 | O–C 1.13 | C–Na 2.81, O–Na 2.95 | 1.28 | 0.06 | yes |
| whole | whole | −641.5982 | −625.3424 | −0.216 | O–C 1.13 | C–O 2.52, O–O 2.97 | 2.42 | 0.13 | yes |
| whole | whole | −641.5872 | −625.3424 | −0.205 | O–C 1.13 | C–O 2.51, O–O 2.97 | 2.29 | 0.10 | yes |
| whole | whole | −641.5861 | −625.3424 | −0.204 | O–C 1.13 | C–O 2.49, O–O 2.95 | 2.31 | 0.12 | yes |
| whole | whole | −641.5827 | −625.3424 | −0.201 | O–C 1.13 | C–O 2.53, O–O 2.95 | 2.12 | 0.16 | yes |
| whole | whole | −641.5724 | −625.3424 | −0.191 | O–C 1.12 | C–O 2.78, O–O 3.16 | 2.02 | 0.08 | yes |
| whole | whole | −641.5617 | −625.3424 | −0.180 | O–C 1.12 | C–O 3.34, O–O 3.54 | 1.95 | 0.17 | yes |
| whole | whole | −641.5506 | −625.3424 | −0.169 | O–C 1.13 | C–O 2.66, O–O 3.07 | 2.11 | 0.08 | yes |
| whole | whole | −641.5350 | −625.3424 | −0.153 | O–C 1.13 | C–O 2.45, O–O 2.91 | 1.69 | 0.12 | yes |
| whole | whole | −641.5344 | −625.3424 | −0.152 | O–C 1.13 | C–O 2.49, O–O 2.93 | 1.71 | 0.13 | yes |
| whole | whole | −641.5287 | −625.3424 | −0.147 | O–C 1.13 | O–O 5.47, C–O 6.52 | 5.42 | 0.11 | no: it left the face |
| whole | whole | −641.5086 | −625.3424 | −0.127 | O–C 1.13 | C–O 2.70, O–O 3.12 | 2.47 | 0.10 | yes |
| whole | whole | −641.3955 | −625.3424 | −0.014 | O–C 1.13 | C–Cs 4.35, O–Cs 4.79 | 3.64 | 0.08 | yes |

#### NH₃

| Started | Ended | Energy (eV) | E_slab (eV) | Adsorption energy (eV) | Its bonds (Å) | Closest contacts (Å) | Height (Å) | Face's largest move (Å) | Counts |
| --- | --- | --- | --- | --- | --- | --- | --- | --- | --- |
| whole | whole | −646.9806 | −625.3424 | −0.861 | N–H 1.01, N–H 1.02, N–H 1.03 | H–O 1.98, N–Na 2.45 | 0.97 | 0.13 | yes |
| whole | whole | −646.7810 | −625.3424 | −0.662 | N–H 1.01, N–H 1.01, N–H 1.03 | H–O 1.97, N–Na 2.53 | 1.28 | 0.13 | yes |
| whole | whole | −646.7283 | −625.3424 | −0.609 | N–H 1.01, N–H 1.02, N–H 1.02 | H–O 2.04, N–O 3.01 | 1.61 | 0.35 | yes |
| whole | whole | −646.7046 | −625.3424 | −0.585 | N–H 1.01, N–H 1.01, N–H 1.04 | H–O 1.84, N–O 2.84 | 1.77 | 0.17 | yes |
| whole | whole | −646.7028 | −625.3424 | −0.584 | N–H 1.01, N–H 1.01, N–H 1.04 | H–O 1.82, N–O 2.83 | 1.74 | 0.17 | yes |
| whole | whole | −646.6758 | −625.3424 | −0.557 | N–H 1.01, N–H 1.02, N–H 1.02 | H–O 2.12, N–O 2.97 | 1.43 | 0.19 | yes |
| whole | whole | −646.6652 | −625.3424 | −0.546 | N–H 1.01, N–H 1.01, N–H 1.03 | H–O 1.87, N–O 2.86 | 1.55 | 0.11 | yes |
| whole | whole | −646.6430 | −625.3424 | −0.524 | N–H 1.01, N–H 1.01, N–H 1.03 | H–O 1.92, N–O 2.91 | 1.98 | 0.17 | yes |
| whole | whole | −646.5989 | −625.3424 | −0.480 | N–H 1.01, N–H 1.01, N–H 1.03 | H–O 1.85, N–O 2.82 | 1.78 | 0.11 | yes |
| whole | whole | −646.5891 | −625.3424 | −0.470 | N–H 1.01, N–H 1.01, N–H 1.03 | H–O 1.85, N–O 2.82 | 2.04 | 0.12 | yes |
| whole | whole | −646.5713 | −625.3424 | −0.452 | N–H 1.01, N–H 1.01, N–H 1.02 | H–O 2.02, N–O 2.97 | 1.80 | 0.13 | yes |
| whole | whole | −646.4333 | −625.3424 | −0.314 | N–H 1.01, N–H 1.01, N–H 1.03 | H–O 1.87, N–O 2.89 | 2.16 | 0.14 | yes |
| whole | whole | −646.3837 | −625.3424 | −0.264 | N–H 1.01, N–H 1.01, N–H 1.01 | N–Cs 3.41, H–Cs 3.81 | 2.62 | 0.11 | yes |
| whole | whole | −646.3541 | −625.3424 | −0.235 | N–H 1.01, N–H 1.01, N–H 1.01 | N–Cs 3.23, H–O 3.30 | 2.61 | 0.21 | yes |

For the most strongly bound try, H₂O, E = −641.8014 − (−625.3424) − (−15.3019) = −1.157 eV. The whole search took 8 minutes on a machine with 60 CPU cores.

### The check in DFT

These lowest tries are run as they are in r²SCAN+rVV10, with a dipole correction, a 600 eV cutoff and a 2×1×1 mesh. Forces remain, since DFT relaxes nothing here and the held atoms never moved. For the clean slab VASP printed:

```
       N       E                     dE             d eps       ncg     rms          rms(c)
DAV:   1    -0.151399742802E+04   -0.15140E+04   -0.21681E+01  2565   0.156E+01    0.356E+01
DAV:   2    -0.151388637478E+04    0.11105E+00   -0.26059E+00  3435   0.993E+00    0.139E+01
DAV:   3    -0.151433083786E+04   -0.44446E+00   -0.20984E+00  3495   0.103E+01    0.645E+00
DAV:   4    -0.151371254764E+04    0.61829E+00   -0.91088E-01  3375   0.688E+00    0.215E+00
DAV:   5    -0.151372876947E+04   -0.16222E-01   -0.20621E-01  3450   0.124E+00    0.223E+00
DAV:   6    -0.151372575371E+04    0.30158E-02   -0.24081E-02  3420   0.813E-01    0.119E+00
DAV:   7    -0.151372512008E+04    0.63363E-03   -0.10168E-02  2805   0.645E-01    0.500E-01
DAV:   8    -0.151372342518E+04    0.16949E-02   -0.33484E-03  3000   0.362E-01    0.117E-01
DAV:   9    -0.151372351146E+04   -0.86271E-04   -0.76161E-04  2655   0.933E-02
   1 F= -.15137235E+04 E0= -.15137235E+04  d E =-.176377E-34

  FREE ENERGIE OF THE ION-ELECTRON SYSTEM (eV)
  ---------------------------------------------------
  free  energy   TOTEN  =     -1513.72351146 eV

  energy  without entropy=    -1513.72351146  energy(sigma->0) =    -1513.72351146

 dipolmoment           0.000000      0.000000      0.692815 electrons x Angstroem
```

With H₂O:

```
       N       E                     dE             d eps       ncg     rms          rms(c)
DAV:   1    -0.153020667224E+04   -0.15302E+04   -0.21308E+01  2685   0.154E+01    0.355E+01
DAV:   2    -0.153012810422E+04    0.78568E-01   -0.27780E+00  3555   0.101E+01    0.139E+01
DAV:   3    -0.153061182985E+04   -0.48373E+00   -0.21732E+00  3585   0.106E+01    0.669E+00
DAV:   4    -0.152994017459E+04    0.67166E+00   -0.96288E-01  3435   0.707E+00    0.218E+00
DAV:   5    -0.152995465503E+04   -0.14480E-01   -0.20137E-01  3570   0.122E+00    0.225E+00
DAV:   6    -0.152995240368E+04    0.22514E-02   -0.20719E-02  3525   0.709E-01    0.119E+00
DAV:   7    -0.152995213129E+04    0.27239E-03   -0.90691E-03  2850   0.627E-01    0.509E-01
DAV:   8    -0.152995030552E+04    0.18258E-02   -0.34356E-03  3120   0.375E-01    0.955E-02
DAV:   9    -0.152995040605E+04   -0.10052E-03   -0.85649E-04  2880   0.924E-02    0.737E-02
DAV:  10    -0.152995044270E+04   -0.36654E-04   -0.39287E-05  1590   0.476E-02
   1 F= -.15299504E+04 E0= -.15299504E+04  d E =-.313327E-14

  FREE ENERGIE OF THE ION-ELECTRON SYSTEM (eV)
  ---------------------------------------------------
  free  energy   TOTEN  =     -1529.95044270 eV

  energy  without entropy=    -1529.95044270  energy(sigma->0) =    -1529.95044270

 dipolmoment           0.000000      0.000000      0.587126 electrons x Angstroem

 POSITION                                       TOTAL-FORCE (eV/Angst)
 -----------------------------------------------------------------------------------
      1.92841      7.63922     21.69967        -0.015145      0.003753      0.059729
      1.94973      6.39168     20.70909        -0.025933     -0.036849      0.015188
      3.10729     14.92094      8.77385         0.015935     -0.018231     -0.059617
      4.64258      1.66822      8.86201        -0.001471      0.015927     -0.009857
      6.25360     15.16001      8.90940        -0.022852     -0.022010     -0.034175
      5.94295      8.58669      9.34435        -0.012023     -0.017878     -0.022471
      3.33547      8.72556      9.46697         0.051530     -0.004802     -0.041685
      5.30631      4.35527      9.65560         0.011349     -0.037107     -0.035954
      4.70069     13.59266     10.92371         0.003238      0.037494     -0.070681
      3.13874      2.91102     10.83712         0.037558     -0.012542     -0.018050
      4.50456     16.61870     10.84250         0.011989      0.010245      0.003279
      4.77628      9.95240     11.12580         0.004946     -0.033225     -0.077023
      4.67276      7.41264     11.14921         0.001053      0.062316     -0.076280
      5.83334      2.19175     11.27090        -0.036482     -0.010785     -0.075214
      8.26154      6.19801     11.42517        -0.021740      0.001939     -0.149216
      0.61851     16.96173     11.52590         0.006492     -0.017268     -0.037664
      8.86202     10.30696     11.63694         0.001407     -0.023155     -0.049808
      8.62523     13.24291     12.05177        -0.009084      0.044043     -0.059722
      0.64215      1.10962     12.50765         0.066460      0.159363     -0.107679
      1.95125      5.46813     12.75345        -0.221630      0.008734     -0.234119
      7.41322     18.21599     13.10126         0.073646     -0.057875     -0.026214
      2.19478     11.77406     13.30530        -0.234753     -0.039854     -0.162615
      8.33957      4.10831     13.31068         0.042301      0.144305     -0.148763
      8.70635      6.77527     14.20495        -0.017635     -0.238867     -0.429096
      1.04281     17.32581     14.27267        -0.025960     -0.045250     -0.288073
      8.11244     11.33596     14.42698         0.106593      0.004127     -0.330614
      3.09407      2.67840     14.72532         0.043608      0.050439     -0.051832
      4.80646      7.23416     15.06746         0.086799     -0.063522     -0.096394
      6.09755      2.48697     15.08430        -0.040667     -0.027763     -0.066553
      6.15623     14.14186     15.36915        -0.005730     -0.013072      0.041091
      3.62563     14.30646     15.62129         0.025622     -0.055459     -0.021192
      5.30792      9.92943     15.66730         0.111621     -0.020606      0.094642
      4.32555      0.89550     16.94914        -0.001595      0.004278     -0.024541
      3.28417      8.50864     17.02010        -0.075624      0.005478      0.040486
      4.45006      3.84356     17.20567         0.000768     -0.066226     -0.096936
      5.13262     15.50387     17.26817         0.011024      0.006904     -0.005906
      5.02030     12.98622     17.30143         0.001658     -0.007926     -0.046384
      5.95520      7.92789     17.54532         0.059853     -0.021315      0.052608
      8.56579     11.88978     17.66836        -0.047830      0.046960     -0.046020
      0.37866      3.95192     17.93209        -0.029394      0.040254     -0.043023
      0.48314     15.86675     18.07114         0.004203     -0.023837     -0.036787
      8.67390      0.48369     18.08458         0.019618     -0.003473     -0.017396
      0.63328      6.72417     18.21854        -0.005245      0.002124     -0.027337
      2.12451     10.93692     19.04450        -0.014755     -0.007319     -0.019737
      7.46475      5.37295     19.65329         0.006314     -0.007757     -0.054304
      2.17833     17.46777     19.96066        -0.100419     -0.016693     -0.038495
      8.35255      9.67824     19.36934         0.018810     -0.042554      0.020525
      8.81114     12.32465     20.37286         0.016175      0.002990      0.030709
      1.54591      5.00138     20.18939        -0.055539      0.003199     -0.045171
      7.74145     17.30886     20.24423         0.071782     -0.009482     -0.017399
      2.34930      7.32043     20.89988         0.062519      0.078149     -0.048437
      6.31666      6.35611     10.03716        -0.001703     -0.002452      0.053633
      1.85054      3.06802     12.79948         0.068830     -0.055212      0.126075
      7.13153      2.14967     13.06183         0.074967     -0.129195      0.349481
      6.71587     11.81687     16.18086         0.060802      0.042890     -0.048542
      1.86347      8.57918     18.98044        -0.004836      0.034588     -0.011892
      7.48546      7.66140     19.23142        -0.009573      0.014463     -0.017830
      4.67679      8.68403     10.22887        -0.028502     -0.010634      0.083535
      4.97776     14.24323     16.37553        -0.111897      0.122683      0.367552
      4.70751      2.79438     10.11051        -0.016125      0.049892      0.062422
      0.25679      5.66055     12.93122         0.236617      0.058873     -0.112469
      4.84143      8.40515     16.31325        -0.191222     -0.145481      0.110636
      0.42093     11.20452     19.16345         0.001502      0.032107     -0.029479
      0.37680     17.99269     12.86148        -0.193590      0.111838     -0.218496
      0.32904      5.25399     19.02730         0.090134     -0.065293      0.146108
      4.63158     15.07531      9.78318         0.003192      0.010213      0.039942
      0.39347     11.65910     12.89594         0.135131      0.055287     -0.137954
      4.47144      2.46722     15.96202         0.047133     -0.015672      0.547534
      0.50861     17.38656     19.16267         0.027402      0.044624      0.075844
      0.36016     14.88246      9.48237         0.011071      0.010648      0.066537
      0.25471      8.50936      9.53439        -0.017254      0.004275      0.050645
      2.22412      0.05051      9.57408         0.017513     -0.038352      0.053095
      6.68995     11.72786      9.76178         0.041105      0.000132      0.062789
      6.87879     18.06847      9.74914         0.013914     -0.009875      0.050866
      2.73834      5.72281      9.75458        -0.018402      0.030085      0.078482
      8.27496      3.34943     10.22515        -0.027716      0.008784      0.102695
      2.71344     11.66621      9.98876        -0.045795     -0.004295      0.056843
      6.74912     15.32621     12.68624        -0.001818     -0.046630      0.130101
      2.57704     14.93393     12.82229        -0.033806     -0.012560      0.055836
      4.05980      0.43347     12.85775        -0.021352     -0.063734      0.151843
      4.95769      4.96653     12.87923        -0.048267     -0.052227      0.229417
      2.70233      8.50120     13.00534        -0.143689      0.099875      0.277038
      6.73659      8.58966     13.03727         0.015868      0.109542      0.157006
      5.09241     11.98073     13.26561         0.022625     -0.031129      0.347873
      0.35384      2.03462     15.73284         0.050137      0.056476     -0.180414
      0.37312     14.15095     15.76678        -0.016977      0.019872      0.028135
      2.28897      5.70058     15.93622         0.137762     -0.047721     -0.012526
      7.06671     17.48532     16.05922        -0.036898      0.004387      0.040563
      6.94268      5.33954     16.13847         0.045293     -0.002760      0.048660
      2.74011     11.39414     16.20017        -0.053597     -0.003532      0.098953
      8.57674      8.95887     16.38289        -0.051269      0.121609     -0.212370
      2.82404     17.14329     16.41330         0.010930     -0.020486      0.055281
      6.78239      2.41937     19.10496        -0.014689     -0.015204     -0.010539
      2.28690      2.15597     19.24701         0.011202     -0.007632     -0.013847
      4.45265      5.90209     19.25389         0.017016     -0.013697     -0.024340
      5.25714     10.59995     19.08816        -0.029094      0.031067     -0.028231
      2.50709     14.04987     19.36307         0.036037     -0.012388     -0.039699
      7.07569     14.26797     19.36415         0.000027      0.007347     -0.015908
      5.00297     17.47128     19.48308        -0.011504     -0.005717     -0.000704
 -----------------------------------------------------------------------------------
    total drift:                               -0.057580      0.013964     -0.037156
```

For H₂O alone:

```
  FREE ENERGIE OF THE ION-ELECTRON SYSTEM (eV)
  ---------------------------------------------------
  free  energy   TOTEN  =       -15.06444121 eV

  energy  without entropy=      -15.06444121  energy(sigma->0) =      -15.06444121
```

So E = −1529.9504 − (−1513.7235) − (−15.0644) = −1.162 eV, against PET-MAD's −1.157. The largest force on the molecule's atoms is 0.11 eV/Å.

With NH₃:

```
       N       E                     dE             d eps       ncg     rms          rms(c)
DAV:   1    -0.153504822210E+04   -0.15350E+04   -0.21305E+01  2700   0.155E+01    0.355E+01
DAV:   2    -0.153497087637E+04    0.77346E-01   -0.28368E+00  3540   0.102E+01    0.139E+01
DAV:   3    -0.153548655672E+04   -0.51568E+00   -0.22211E+00  3615   0.105E+01    0.686E+00
DAV:   4    -0.153477756155E+04    0.70900E+00   -0.95692E-01  3405   0.700E+00    0.218E+00
DAV:   5    -0.153479387815E+04   -0.16317E-01   -0.21730E-01  3555   0.118E+00    0.270E+00
DAV:   6    -0.153479129973E+04    0.25784E-02   -0.16056E-02  3495   0.564E-01    0.134E+00
DAV:   7    -0.153479163797E+04   -0.33825E-03   -0.85668E-03  2940   0.536E-01    0.426E-01
DAV:   8    -0.153478974961E+04    0.18884E-02   -0.34639E-03  3090   0.382E-01    0.108E-01
DAV:   9    -0.153478983630E+04   -0.86684E-04   -0.83853E-04  2805   0.896E-02
   1 F= -.15347898E+04 E0= -.15347898E+04  d E =-.201866E-13

  FREE ENERGIE OF THE ION-ELECTRON SYSTEM (eV)
  ---------------------------------------------------
  free  energy   TOTEN  =     -1534.78983630 eV

  energy  without entropy=    -1534.78983630  energy(sigma->0) =    -1534.78983630

 dipolmoment           0.000000      0.000000      0.560955 electrons x Angstroem

 POSITION                                       TOTAL-FORCE (eV/Angst)
 -----------------------------------------------------------------------------------
      1.19355      8.30971     21.22920        -0.125405      0.049469     -0.013242
      1.69735      6.75317     20.98198        -0.011909     -0.050279     -0.008132
      2.40634      7.71004     22.10316         0.083670      0.026575      0.093998
      2.01524      7.71458     21.17042         0.104800     -0.007122     -0.097420
      3.10729     14.92094      8.77385         0.015045     -0.018936     -0.060048
      4.64258      1.66822      8.86201        -0.002112      0.017458     -0.009862
      6.25360     15.16001      8.90940        -0.023526     -0.023094     -0.034544
      5.94295      8.58669      9.34435        -0.013621     -0.016235     -0.021367
      3.33547      8.72556      9.46697         0.052522     -0.003086     -0.039905
      5.30631      4.35527      9.65560         0.010675     -0.034654     -0.037806
      4.70069     13.59266     10.92371         0.002886      0.032928     -0.068522
      3.13874      2.91102     10.83712         0.039028     -0.010950     -0.021560
      4.50456     16.61870     10.84250         0.011483      0.005411     -0.000250
      4.77628      9.95240     11.12580         0.005141     -0.032306     -0.075894
      4.67276      7.41264     11.14921         0.001114      0.067912     -0.076039
      5.83334      2.19175     11.27090        -0.038374     -0.008703     -0.080147
      8.26154      6.19801     11.42517        -0.023451      0.006299     -0.152366
      0.61851     16.96173     11.52590         0.007062     -0.021044     -0.042347
      8.86202     10.30696     11.63694         0.000955     -0.018600     -0.043069
      8.62523     13.24291     12.05177        -0.007294      0.033988     -0.054815
      0.64215      1.10962     12.50765         0.066137      0.158563     -0.111673
      1.95125      5.46813     12.75345        -0.228162      0.013094     -0.238298
      7.41322     18.21599     13.10126         0.075062     -0.060037     -0.031865
      2.19478     11.77406     13.30530        -0.244390     -0.040932     -0.165831
      8.33957      4.10831     13.31068         0.047084      0.155828     -0.157928
      8.70635      6.77527     14.20495        -0.017910     -0.214446     -0.420838
      1.04281     17.32581     14.27267        -0.033191     -0.049194     -0.301828
      8.11244     11.33596     14.42698         0.104460     -0.009590     -0.293632
      3.09407      2.67840     14.72532         0.041075      0.052189     -0.061085
      4.80646      7.23416     15.06746         0.110261     -0.025623     -0.058504
      6.09755      2.48697     15.08430        -0.043893     -0.016127     -0.075386
      6.15623     14.14186     15.36915        -0.002575     -0.015155      0.023760
      3.62563     14.30646     15.62129         0.022038     -0.062890     -0.020302
      5.30792      9.92943     15.66730         0.123220     -0.039648      0.100142
      4.33118      0.88871     16.93922        -0.007834      0.040842     -0.027504
      3.27889      8.51466     17.00619        -0.079471     -0.001080      0.046768
      4.45280      3.84450     17.20527        -0.011208     -0.037186     -0.057060
      5.13334     15.50340     17.26908        -0.000547     -0.002017     -0.014974
      5.02202     12.98643     17.30051        -0.011918     -0.019027     -0.046770
      5.95175      7.93549     17.55087         0.045426     -0.017327      0.055330
      8.50709     11.87614     17.70450        -0.029200      0.016981     -0.051889
      0.40396      3.99715     17.88328        -0.020638      0.017046     -0.032416
      0.47018     15.88230     18.03884         0.015014     -0.050397     -0.047999
      8.68032      0.49770     18.11315         0.012711      0.000008     -0.028769
      0.71320      6.74913     18.27709         0.008062      0.013282     -0.015313
      2.13613     11.00161     19.02102         0.003469     -0.027139     -0.017431
      7.48416      5.38173     19.61599         0.006061      0.001745     -0.013450
      2.20324     17.40632     19.93738        -0.114490      0.001988     -0.037335
      8.42418      9.65825     19.41790        -0.004551     -0.097585      0.027191
      8.81774     12.32182     20.40027         0.005134      0.023236      0.027715
      1.55727      4.93649     20.20359        -0.098861      0.016226     -0.069259
      7.76607     17.26112     20.25232         0.056787      0.002331     -0.000071
      6.31666      6.35611     10.03716        -0.001762     -0.004324      0.052741
      1.85054      3.06802     12.79948         0.069360     -0.055894      0.129500
      7.13153      2.14967     13.06183         0.073857     -0.129276      0.353479
      6.71587     11.81687     16.18086         0.041115      0.070712     -0.090006
      1.92851      8.64856     18.90599         0.046176      0.000144      0.017479
      7.50416      7.64819     19.20795        -0.024356      0.023138      0.005260
      4.67679      8.68403     10.22887        -0.029773     -0.013540      0.081432
      4.97776     14.24323     16.37553        -0.083070      0.171757      0.381047
      4.70751      2.79438     10.11051        -0.016200      0.047958      0.066414
      0.25679      5.66055     12.93122         0.238390      0.040012     -0.112325
      4.84143      8.40515     16.31325        -0.142123     -0.085938      0.017382
      0.43066     11.21453     19.18323         0.002684      0.054347     -0.037924
      0.37680     17.99269     12.86148        -0.197781      0.117702     -0.213854
      0.37239      5.25441     19.04098         0.086864     -0.110416      0.119482
      4.63158     15.07531      9.78318         0.002758      0.016475      0.039044
      0.39347     11.65910     12.89594         0.148826      0.065730     -0.163529
      4.47144      2.46722     15.96202         0.066260     -0.019099      0.542500
      0.52071     17.37820     19.15941         0.020058      0.022947      0.073685
      0.36016     14.88246      9.48237         0.010765      0.012935      0.065492
      0.25471      8.50936      9.53439        -0.017642      0.002494      0.048372
      2.22412      0.05051      9.57408         0.017267     -0.036526      0.053282
      6.68995     11.72786      9.76178         0.039845      0.001858      0.060376
      6.87879     18.06847      9.74914         0.012580     -0.007447      0.051363
      2.73834      5.72281      9.75458        -0.018640      0.027260      0.078872
      8.27496      3.34943     10.22515        -0.028515      0.008187      0.103397
      2.71344     11.66621      9.98876        -0.045562     -0.002693      0.054452
      6.74912     15.32621     12.68624        -0.003684     -0.041392      0.130782
      2.57704     14.93393     12.82229        -0.033221     -0.007924      0.055688
      4.05980      0.43347     12.85775        -0.021328     -0.060451      0.156417
      4.95769      4.96653     12.87923        -0.048885     -0.057673      0.232375
      2.70233      8.50120     13.00534        -0.143510      0.095541      0.275171
      6.73659      8.58966     13.03727         0.013895      0.105292      0.149605
      5.09241     11.98073     13.26561         0.020962     -0.026490      0.345065
      0.35384      2.03462     15.73284         0.048619      0.055868     -0.152617
      0.37312     14.15095     15.76678        -0.024484      0.007241      0.034901
      2.28897      5.70058     15.93622         0.105922     -0.059578     -0.047353
      7.06671     17.48532     16.05922        -0.025428      0.008628      0.040815
      6.94268      5.33954     16.13847         0.042315     -0.015351      0.101923
      2.74011     11.39414     16.20017        -0.029728      0.032536      0.070150
      8.57674      8.95887     16.38289        -0.054395      0.099957     -0.194739
      2.82418     17.14872     16.40827         0.028434     -0.030406      0.066551
      6.79590      2.47149     19.08590        -0.016979      0.012310     -0.002612
      2.27543      2.17171     19.24605         0.022134     -0.022673     -0.017123
      4.29640      5.95222     19.25208         0.013453     -0.019040     -0.003758
      5.34129     10.64255     19.07121        -0.057576      0.012957     -0.006928
      2.53096     14.08967     19.36750         0.030066     -0.018529     -0.044388
      7.09132     14.28314     19.37387        -0.017524      0.005583     -0.018735
      5.02663     17.51138     19.46267        -0.002288     -0.017897      0.011238
 -----------------------------------------------------------------------------------
    total drift:                               -0.004059     -0.025708     -0.009558
```

For NH₃ alone:

```
  FREE ENERGIE OF THE ION-ELECTRON SYSTEM (eV)
  ---------------------------------------------------
  free  energy   TOTEN  =       -20.19720939 eV

  energy  without entropy=      -20.19720939  energy(sigma->0) =      -20.19720939
```

So E = −1534.7898 − (−1513.7235) − (−20.1972) = −0.869 eV, against PET-MAD's −0.861. The largest force on the molecule's atoms is 0.14 eV/Å.

With H₂O, split:

```
       N       E                     dE             d eps       ncg     rms          rms(c)
DAV:   1    -0.152997534354E+04   -0.15300E+04   -0.21554E+01  2790   0.159E+01    0.349E+01
DAV:   2    -0.152988409775E+04    0.91246E-01   -0.30667E+00  3510   0.109E+01    0.140E+01
DAV:   3    -0.153060237166E+04   -0.71827E+00   -0.29996E+00  3585   0.126E+01    0.774E+00
DAV:   4    -0.152960585507E+04    0.99652E+00   -0.12079E+00  3465   0.793E+00    0.208E+00
DAV:   5    -0.152963683092E+04   -0.30976E-01   -0.31841E-01  3525   0.136E+00    0.240E+00
DAV:   6    -0.152963204453E+04    0.47864E-02   -0.27570E-02  3465   0.777E-01    0.132E+00
DAV:   7    -0.152963195347E+04    0.91063E-04   -0.11544E-02  3030   0.678E-01    0.627E-01
DAV:   8    -0.152962937347E+04    0.25800E-02   -0.49777E-03  3270   0.427E-01    0.144E-01
DAV:   9    -0.152962954380E+04   -0.17033E-03   -0.10375E-03  2850   0.110E-01    0.102E-01
DAV:  10    -0.152962971224E+04   -0.16844E-03   -0.11801E-04  1740   0.576E-02    0.591E-02
DAV:  11    -0.152962996940E+04   -0.25716E-03   -0.10445E-04  1650   0.502E-02    0.207E-02
DAV:  12    -0.152963003175E+04   -0.62351E-04   -0.42079E-05  1590   0.554E-02
   1 F= -.15296300E+04 E0= -.15296300E+04  d E =-.430135E-12

  FREE ENERGIE OF THE ION-ELECTRON SYSTEM (eV)
  ---------------------------------------------------
  free  energy   TOTEN  =     -1529.63003175 eV

  energy  without entropy=    -1529.63003175  energy(sigma->0) =    -1529.63003175

 dipolmoment           0.000000      0.000000      0.516488 electrons x Angstroem

 POSITION                                       TOTAL-FORCE (eV/Angst)
 -----------------------------------------------------------------------------------
      0.36293     16.08602     21.71892        -0.050776      0.051312      0.054499
      2.03152     17.55432     21.23133        -0.016998     -0.117246      0.085052
      3.10729     14.92094      8.77385         0.014047     -0.018959     -0.063623
      4.64258      1.66822      8.86201        -0.002768      0.007536     -0.024595
      6.25360     15.16001      8.90940        -0.022964     -0.023399     -0.037341
      5.94295      8.58669      9.34435        -0.006701     -0.014342     -0.034232
      3.33547      8.72556      9.46697         0.044759     -0.000240     -0.052646
      5.30631      4.35527      9.65560         0.010761     -0.037911     -0.045263
      4.70069     13.59266     10.92371         0.002099      0.038804     -0.068931
      3.13874      2.91102     10.83712         0.037307     -0.016555     -0.025268
      4.50456     16.61870     10.84250         0.011174      0.002189      0.001671
      4.77628      9.95240     11.12580         0.004646     -0.022166     -0.077487
      4.67276      7.41264     11.14921        -0.000569      0.068173     -0.080783
      5.83334      2.19175     11.27090        -0.037233     -0.015078     -0.081245
      8.26154      6.19801     11.42517        -0.029919      0.009874     -0.171685
      0.61851     16.96173     11.52590         0.009027     -0.021667     -0.035034
      8.86202     10.30696     11.63694         0.002979     -0.005116     -0.038511
      8.62523     13.24291     12.05177        -0.006431      0.048898     -0.045324
      0.64215      1.10962     12.50765         0.067734      0.142896     -0.100819
      1.95125      5.46813     12.75345        -0.218883      0.010990     -0.246286
      7.41322     18.21599     13.10126         0.075201     -0.064460     -0.023056
      2.19478     11.77406     13.30530        -0.237397     -0.030862     -0.142596
      8.33957      4.10831     13.31068         0.046035      0.135573     -0.160829
      8.70635      6.77527     14.20495        -0.018068     -0.231283     -0.453854
      1.04281     17.32581     14.27267        -0.146440     -0.050401     -0.415445
      8.11244     11.33596     14.42698         0.117157      0.034820     -0.315561
      3.09407      2.67840     14.72532         0.000815      0.042774     -0.083619
      4.80646      7.23416     15.06746         0.086874     -0.000178     -0.061194
      6.09755      2.48697     15.08430        -0.019401     -0.018526     -0.090240
      6.15623     14.14186     15.36915         0.093000     -0.019695     -0.032353
      3.62563     14.30646     15.62129         0.047241     -0.114288     -0.073972
      5.30792      9.92943     15.66730         0.154084     -0.023772      0.107929
      4.35330      0.87904     16.92529         0.000749      0.078006     -0.067284
      3.27934      8.52466     17.01601        -0.073602     -0.020227      0.027939
      4.46164      3.84226     17.20647        -0.002859     -0.024634     -0.080525
      5.13894     15.50813     17.25977         0.019162     -0.021637     -0.033242
      5.02318     12.98779     17.30059         0.025228     -0.046533     -0.044379
      5.93798      7.92083     17.55477         0.035163     -0.005104      0.023837
      8.54131     11.89727     17.67716        -0.032238      0.029458     -0.046684
      0.44323      4.01304     17.86295        -0.047969      0.027224     -0.056815
      0.66855     16.00833     18.10119         0.005121     -0.102613     -0.117401
      0.51256      0.42350     18.16052        -0.023661      0.099761     -0.067244
      0.64803      6.77185     18.22171        -0.004968      0.024987     -0.037628
      2.07118     10.91026     19.08441        -0.004942     -0.017660      0.004318
      7.52588      5.33826     19.63878         0.038554      0.007456     -0.021185
      2.05783     18.15668     20.48326        -0.065471      0.105338     -0.200355
      8.31392      9.62155     19.29873        -0.010724     -0.072876      0.028095
      8.66242     12.22043     20.39463         0.048012     -0.069231      0.053397
      1.66515      5.03818     20.10934        -0.084685      0.032059     -0.009197
      7.45488     17.77064     19.65987         0.040967     -0.002041     -0.032057
      0.71304     15.91546     20.84338         0.017180     -0.072455     -0.064585
      6.31666      6.35611     10.03716        -0.001150     -0.004728      0.054341
      1.85054      3.06802     12.79948         0.074174     -0.047433      0.128466
      7.13153      2.14967     13.06183         0.071745     -0.119752      0.356440
      6.71587     11.81687     16.18086         0.034653      0.056001     -0.083875
      1.83446      8.60102     18.85942        -0.007297      0.000113     -0.008787
      7.45720      7.59491     19.22069         0.027993      0.043906      0.004148
      4.67679      8.68403     10.22887        -0.029591     -0.022295      0.088450
      4.97776     14.24323     16.37553        -0.228145      0.151341      0.419302
      4.70751      2.79438     10.11051        -0.018487      0.051521      0.068746
      0.25679      5.66055     12.93122         0.240092      0.057912     -0.082337
      4.84143      8.40515     16.31325        -0.263353     -0.145682      0.145038
      0.35899     11.16071     19.16250        -0.007043      0.089888     -0.032404
      0.37680     17.99269     12.86148        -0.222391      0.135277     -0.261013
      0.40423      5.27392     19.02130         0.109497     -0.100811      0.095761
      4.63158     15.07531      9.78318         0.003171      0.014729      0.036010
      0.39347     11.65910     12.89594         0.129478      0.023920     -0.170154
      4.47144      2.46722     15.96202         0.134938     -0.113174      0.543302
      0.49241     17.42357     19.27986         0.095415      0.081629      0.249558
      0.36016     14.88246      9.48237         0.010616      0.011780      0.055471
      0.25471      8.50936      9.53439        -0.017346     -0.000937      0.042009
      2.22412      0.05051      9.57408         0.017462     -0.032399      0.044839
      6.68995     11.72786      9.76178         0.038686     -0.003498      0.054151
      6.87879     18.06847      9.74914         0.012943     -0.003888      0.041931
      2.73834      5.72281      9.75458        -0.020572      0.027860      0.069537
      8.27496      3.34943     10.22515        -0.027726      0.011969      0.098803
      2.71344     11.66621      9.98876        -0.045080     -0.008142      0.047550
      6.74912     15.32621     12.68624        -0.012074     -0.044524      0.122442
      2.57704     14.93393     12.82229        -0.020610     -0.014977      0.048897
      4.05980      0.43347     12.85775        -0.017896     -0.049552      0.153193
      4.95769      4.96653     12.87923        -0.049026     -0.056415      0.238454
      2.70233      8.50120     13.00534        -0.145311      0.088819      0.278462
      6.73659      8.58966     13.03727         0.016457      0.100862      0.155428
      5.09241     11.98073     13.26561         0.022926     -0.028613      0.345999
      0.35384      2.03462     15.73284         0.137186      0.026903     -0.056154
      0.37312     14.15095     15.76678         0.023119      0.081610      0.124376
      2.28897      5.70058     15.93622         0.119499     -0.056890     -0.030581
      7.06671     17.48532     16.05922        -0.009593      0.008771      0.212272
      6.94268      5.33954     16.13847         0.077914     -0.020499      0.113961
      2.74011     11.39414     16.20017        -0.036796      0.038219      0.164395
      8.57674      8.95887     16.38289        -0.132251      0.071237     -0.350216
      2.81838     17.16307     16.33055        -0.007503      0.000793      0.054841
      6.92628      2.34857     18.99741         0.006996     -0.034596      0.014114
      2.44218      2.33627     19.27731         0.011163     -0.039470      0.011658
      4.39014      5.86363     19.27217         0.021506     -0.011489     -0.004702
      5.33283     10.64508     19.08176        -0.039754      0.042592     -0.037314
      2.39802     13.92759     19.51327         0.038982     -0.001335     -0.003826
      7.15980     14.32937     19.34725        -0.024623      0.041001     -0.019420
      4.75467     17.43428     19.36553         0.017595      0.005477      0.032072
 -----------------------------------------------------------------------------------
    total drift:                                0.000957      0.009691     -0.151276
```

So E = −1529.6300 − (−1513.7235) − (−15.0644) = −0.842 eV, against PET-MAD's −0.825. The largest force on the molecule's atoms is 0.15 eV/Å.

With CO₂:

```
       N       E                     dE             d eps       ncg     rms          rms(c)
DAV:   1    -0.153965598352E+04   -0.15397E+04   -0.21800E+01  2685   0.158E+01    0.356E+01
DAV:   2    -0.153955038656E+04    0.10560E+00   -0.28050E+00  3540   0.999E+00    0.139E+01
DAV:   3    -0.154007110499E+04   -0.52072E+00   -0.23104E+00  3615   0.107E+01    0.683E+00
DAV:   4    -0.153935490371E+04    0.71620E+00   -0.98355E-01  3435   0.698E+00    0.213E+00
DAV:   5    -0.153937177855E+04   -0.16875E-01   -0.21735E-01  3540   0.119E+00    0.252E+00
DAV:   6    -0.153936972742E+04    0.20511E-02   -0.17664E-02  3525   0.607E-01    0.119E+00
DAV:   7    -0.153937038921E+04   -0.66179E-03   -0.99967E-03  3060   0.594E-01    0.433E-01
DAV:   8    -0.153936815032E+04    0.22389E-02   -0.39016E-03  3135   0.395E-01    0.985E-02
DAV:   9    -0.153936826995E+04   -0.11963E-03   -0.80695E-04  2715   0.863E-02    0.884E-02
DAV:  10    -0.153936832441E+04   -0.54465E-04   -0.55830E-05  1635   0.493E-02
   1 F= -.15393683E+04 E0= -.15393683E+04  d E =-.775289E-51

  FREE ENERGIE OF THE ION-ELECTRON SYSTEM (eV)
  ---------------------------------------------------
  free  energy   TOTEN  =     -1539.36832441 eV

  energy  without entropy=    -1539.36832441  energy(sigma->0) =    -1539.36832441

 dipolmoment           0.000000      0.000000      0.668127 electrons x Angstroem

 POSITION                                       TOTAL-FORCE (eV/Angst)
 -----------------------------------------------------------------------------------
      1.15804      8.76608     21.89380         0.030224     -0.045830     -0.230816
      3.10729     14.92094      8.77385         0.014082     -0.020115     -0.060405
      4.64258      1.66822      8.86201        -0.002189      0.016090     -0.010725
      6.25360     15.16001      8.90940        -0.023028     -0.024108     -0.034727
      5.94295      8.58669      9.34435        -0.012465     -0.016596     -0.020396
      3.33547      8.72556      9.46697         0.051101     -0.003298     -0.039653
      5.30631      4.35527      9.65560         0.011617     -0.030476     -0.036890
      4.70069     13.59266     10.92371         0.003193      0.028512     -0.066425
      3.13874      2.91102     10.83712         0.037786     -0.009095     -0.020366
      4.50456     16.61870     10.84250         0.011698      0.002099     -0.002447
      4.77628      9.95240     11.12580         0.005392     -0.031558     -0.071087
      4.67276      7.41264     11.14921         0.001065      0.066273     -0.069962
      5.83334      2.19175     11.27090        -0.038401     -0.006374     -0.080455
      8.26154      6.19801     11.42517        -0.024374      0.007814     -0.149837
      0.61851     16.96173     11.52590         0.006637     -0.023308     -0.047130
      8.86202     10.30696     11.63694         0.000592     -0.021178     -0.041578
      8.62523     13.24291     12.05177        -0.006430      0.025456     -0.053212
      0.64215      1.10962     12.50765         0.066350      0.164602     -0.114132
      1.95125      5.46813     12.75345        -0.228832      0.014896     -0.236373
      7.41322     18.21599     13.10126         0.074554     -0.059068     -0.036295
      2.19478     11.77406     13.30530        -0.241805     -0.046222     -0.162467
      8.33957      4.10831     13.31068         0.047793      0.158858     -0.157929
      8.70635      6.77527     14.20495        -0.019366     -0.200657     -0.408793
      1.04281     17.32581     14.27267        -0.020421     -0.049825     -0.291624
      8.11244     11.33596     14.42698         0.098773     -0.024909     -0.290965
      3.09407      2.67840     14.72532         0.048837      0.079122     -0.054883
      4.80646      7.23416     15.06746         0.106301      0.005337     -0.030280
      6.09755      2.48697     15.08430        -0.053453     -0.010258     -0.073889
      6.15623     14.14186     15.36915        -0.010440     -0.007343      0.038480
      3.62563     14.30646     15.62129         0.024388     -0.058152     -0.021127
      5.30792      9.92943     15.66730         0.129272     -0.068342      0.110489
      4.32562      0.88261     16.92727         0.006493      0.059135     -0.023520
      3.27796      8.52007     17.00906        -0.072199     -0.000372      0.047443
      4.45841      3.83956     17.21456        -0.015561     -0.047679     -0.083963
      5.13155     15.49986     17.27309         0.011782      0.017234     -0.002123
      5.02034     12.98294     17.29733        -0.002602     -0.031410     -0.025566
      5.94691      7.93585     17.55825         0.033977     -0.007606      0.012291
      8.52928     11.87152     17.68013        -0.037061      0.015201     -0.011619
      0.39458      4.01996     17.85424        -0.039462     -0.000801     -0.058430
      0.45933     15.85668     18.03860         0.009107     -0.018719     -0.020793
      8.64489      0.47094     18.11485         0.005459     -0.007113     -0.007140
      0.75844      6.75296     18.31653         0.029905      0.050069     -0.028045
      2.14005     10.98725     19.01773         0.038086     -0.027444      0.019193
      7.53965      5.38186     19.66092         0.022197     -0.016098     -0.043589
      2.19560     17.38459     19.92339        -0.096190     -0.007218     -0.045364
      8.43035      9.65965     19.39772         0.008630     -0.127428      0.093395
      8.82582     12.32539     20.38223         0.009766     -0.020399      0.046611
      1.63103      4.85281     20.15300        -0.065688      0.048066     -0.032068
      7.76564     17.21011     20.27043         0.057529      0.001407     -0.027305
      2.10301      8.47898     21.27489         0.240572     -0.019609     -0.109139
      0.23790      9.02324     22.53679        -0.290594      0.081589      0.266749
      6.31666      6.35611     10.03716        -0.002044     -0.005573      0.052063
      1.85054      3.06802     12.79948         0.069765     -0.059044      0.130584
      7.13153      2.14967     13.06183         0.073330     -0.132904      0.354569
      6.71587     11.81687     16.18086         0.035648      0.068674     -0.090523
      1.89208      8.65627     18.86972         0.006390     -0.012352     -0.047500
      7.51561      7.63395     19.21641         0.000898      0.004480      0.005724
      4.67679      8.68403     10.22887        -0.029958     -0.013234      0.078498
      4.97776     14.24323     16.37553        -0.099593      0.122754      0.366278
      4.70751      2.79438     10.11051        -0.017942      0.043320      0.066833
      0.25679      5.66055     12.93122         0.241119      0.030266     -0.113691
      4.84143      8.40515     16.31325        -0.126257     -0.110062      0.112512
      0.43538     11.21761     19.16587        -0.012966      0.106348     -0.091045
      0.37680     17.99269     12.86148        -0.193751      0.111686     -0.195741
      0.41761      5.24209     19.05553         0.053659     -0.085412      0.102716
      4.63158     15.07531      9.78318         0.002284      0.020551      0.040753
      0.39347     11.65910     12.89594         0.148671      0.077110     -0.166249
      4.47144      2.46722     15.96202         0.073074     -0.027040      0.562181
      0.50581     17.35186     19.16113         0.029895      0.042618      0.055643
      0.36016     14.88246      9.48237         0.010589      0.013837      0.067295
      0.25471      8.50936      9.53439        -0.017540      0.002489      0.048172
      2.22412      0.05051      9.57408         0.016409     -0.037828      0.055692
      6.68995     11.72786      9.76178         0.039677      0.003072      0.061109
      6.87879     18.06847      9.74914         0.013981     -0.009016      0.053555
      2.73834      5.72281      9.75458        -0.018811      0.026434      0.078374
      8.27496      3.34943     10.22515        -0.028502      0.005906      0.103753
      2.71344     11.66621      9.98876        -0.045813     -0.001391      0.055271
      6.74912     15.32621     12.68624        -0.002578     -0.038077      0.133900
      2.57704     14.93393     12.82229        -0.035618     -0.004038      0.060008
      4.05980      0.43347     12.85775        -0.023546     -0.063801      0.163995
      4.95769      4.96653     12.87923        -0.048753     -0.061205      0.231728
      2.70233      8.50120     13.00534        -0.144041      0.095701      0.271219
      6.73659      8.58966     13.03727         0.013739      0.106009      0.143605
      5.09241     11.98073     13.26561         0.020120     -0.022736      0.342851
      0.35384      2.03462     15.73284         0.041435      0.038762     -0.128777
      0.37312     14.15095     15.76678        -0.020401      0.012506      0.006229
      2.28897      5.70058     15.93622         0.104548     -0.069079     -0.037531
      7.06671     17.48532     16.05922        -0.032037      0.006097      0.033056
      6.94268      5.33954     16.13847         0.044004     -0.018127      0.117869
      2.74011     11.39414     16.20017        -0.023917      0.054098      0.026898
      8.57674      8.95887     16.38289        -0.090885      0.080504     -0.236324
      2.82668     17.14298     16.42012        -0.004565     -0.027562      0.048318
      6.80231      2.50787     19.08267        -0.004559      0.002132      0.005841
      2.26609      2.14093     19.22191         0.012193     -0.028020     -0.020187
      4.25557      5.92167     19.28570         0.028627     -0.012976     -0.010247
      5.29850     10.63056     19.08763        -0.011807      0.031383     -0.042468
      2.53602     14.10140     19.36734         0.026520     -0.007351     -0.047868
      7.06689     14.27548     19.37845        -0.000823      0.011049     -0.009829
      5.03732     17.52789     19.47686        -0.012465     -0.024107     -0.000228
 -----------------------------------------------------------------------------------
    total drift:                                0.011430      0.002371     -0.076668
```

For CO₂ alone:

```
  FREE ENERGIE OF THE ION-ELECTRON SYSTEM (eV)
  ---------------------------------------------------
  free  energy   TOTEN  =       -25.19075556 eV

  energy  without entropy=      -25.19075556  energy(sigma->0) =      -25.19075556
```

So E = −1539.3683 − (−1513.7235) − (−25.1908) = −0.454 eV, against PET-MAD's −0.538. The largest force on the molecule's atoms is 0.40 eV/Å.

### Result

| Molecule | PET-MAD (eV) | DFT at that geometry, where checked (eV) | Closest contacts (Å) |
| --- | --- | --- | --- |
| H₂O | −1.16 | −1.16 | H–O 1.54, O–Na 2.35 |
| NH₃ | −0.86 | −0.87 | H–O 1.98, N–Na 2.45 |
| H₂O, split | −0.83 | −0.84 | H–O 0.96, O–Nb 2.18 |
| CO₂ | −0.54 | −0.45 | O–Na 2.42, C–O 3.02 |
| CO | −0.31 |  | C–Na 2.69, O–Na 3.25 |

DFT differs from PET-MAD by −0.01, −0.01, −0.02 and +0.08 eV. The largest in size, 0.08 eV, is taken as PET-MAD's error bar for the molecules that were checked.

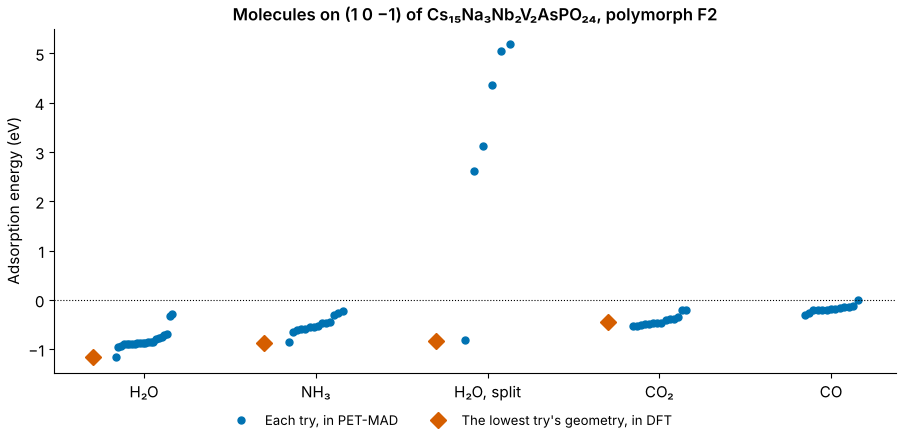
The adsorption energy at the end of each try that counts. Below zero the molecule is bound.

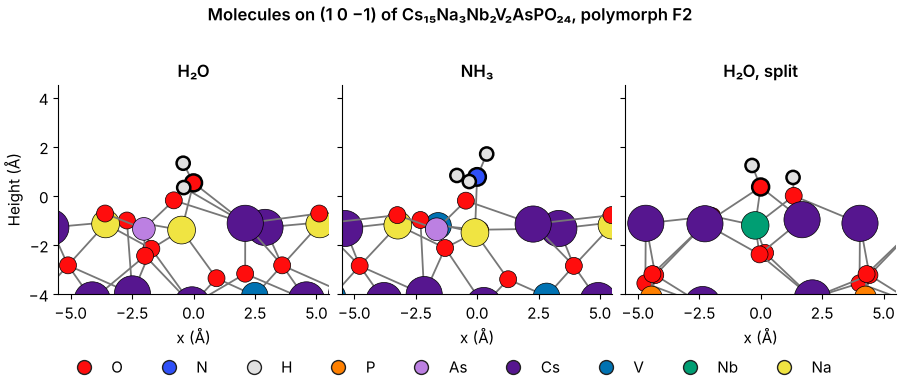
The geometries of the most strongly bound molecules in PET-MAD, seen along y, with a slice of the slab 7.2 Å deep. The molecule's atoms have heavy outlines and are drawn in front, and heights are from the face's outermost atom, which can lie outside the slice.

### Limits

These are static energies at 0 K for one molecule in each cell, with no zero-point energy or entropy. No barrier to splitting was calculated, and a search from random starts can miss the lowest site. Molecules with a spin, such as O₂, were left out, as PET-MAD has none. CO₂ was only started straight, and its lowest try stayed nearly so. Bent and bonded to the face, it might bind far more strongly. Under H₂O, split, an atom of the face moves 1.0 Å.
